# Simulated properties of Cs7K6Rb7Tl7N9, polymorph S335

The nominal charges in Cs7K6Rb7Tl7N9 are Cs +1, K +1, Rb +1, Tl +1 and N -3. A structure search gave the polymorphs and their orderings their names. These logs supplement a report on the compound, whose other calculations supply the inputs that aren't derived here.

## Charges and bonding of Cs7K6Rb7Tl7N9 in polymorph S335

It is one ordered structure, in space group P1.

Bader's analysis divides space at the surfaces across which the electron density has no gradient, so that each nucleus has a basin. The basins were found in the density of all electrons, rebuilt from the projector-augmented waves, with the weights of Yu and Trinkle in critic2. The smooth valence density was then added up in them, since a grid can't resolve the cusps at the nuclei.

The cell has 36 atoms, and these vectors in Å, which fix the axes x, y and z and all fractional coordinates: a₁ = (8.7671, 0.0000, 0.0000); a₂ = (0.2083, 8.7943, 0.0000); a₃ = (1.1464, 1.4941, 22.5599). The density is that of r²SCAN+rVV10 in VASP at 600 eV, on a 4×4×2 mesh of k-points, and is tabulated on a grid of 128×128×324 points.

```
       N       E                     dE             d eps       ncg     rms          rms(c)
DAV:   1    -0.834838953036E+03   -0.83484E+03   -0.74997E+01 12744   0.365E+01    0.368E+01
DAV:   2    -0.822208102095E+03    0.12631E+02   -0.19634E+02 14136   0.547E+01    0.381E+01
DAV:   3    -0.801845635284E+03    0.20362E+02   -0.62478E+01 12288   0.211E+01    0.303E+01
DAV:   4    -0.801396798250E+03    0.44884E+00   -0.12229E+01 12968   0.953E+00    0.320E+01
DAV:   5    -0.801204233682E+03    0.19256E+00   -0.14760E+00 12952   0.357E+00    0.233E+01
DAV:   6    -0.798662104967E+03    0.25421E+01   -0.21859E+00 13408   0.460E+00    0.198E+01
DAV:   7    -0.798077789308E+03    0.58432E+00   -0.20073E+00 12688   0.272E+00    0.152E+01
DAV:   8    -0.797509274384E+03    0.56851E+00   -0.36052E+00 13216   0.468E+00    0.970E+00
DAV:   9    -0.797556686379E+03   -0.47412E-01   -0.16402E+00 12048   0.280E+00    0.803E+00
DAV:  10    -0.797713942567E+03   -0.15726E+00   -0.13302E+00 13984   0.207E+00    0.601E+00
DAV:  11    -0.797576026562E+03    0.13792E+00   -0.72029E-01 11672   0.124E+00    0.465E+00
DAV:  12    -0.797594555781E+03   -0.18529E-01   -0.86265E-01 13520   0.138E+00    0.422E+00
DAV:  13    -0.797582922947E+03    0.11633E-01   -0.47854E-02 11960   0.640E-01    0.457E+00
DAV:  14    -0.797527874740E+03    0.55048E-01   -0.21527E-01 13160   0.103E+00    0.543E+00
DAV:  15    -0.797530076303E+03   -0.22016E-02   -0.37539E-02 12344   0.591E-01    0.607E+00
DAV:  16    -0.797532026066E+03   -0.19498E-02   -0.17257E-02 13536   0.322E-01    0.616E+00
DAV:  17    -0.797532283784E+03   -0.25772E-03   -0.15924E-03 12200   0.128E-01    0.619E+00
DAV:  18    -0.797535442111E+03   -0.31583E-02   -0.21947E-03 13488   0.157E-01    0.723E+00
DAV:  19    -0.797528462835E+03    0.69793E-02   -0.30538E-02 12720   0.656E-01    0.412E+00
DAV:  20    -0.797541173347E+03   -0.12711E-01   -0.47154E-02 12672   0.654E-01    0.273E+00
DAV:  21    -0.797538092827E+03    0.30805E-02   -0.40602E-03 11608   0.248E-01    0.248E+00
DAV:  22    -0.797538649713E+03   -0.55689E-03   -0.56015E-04 12272   0.782E-02    0.275E+00
DAV:  23    -0.797537258582E+03    0.13911E-02   -0.84118E-04 10632   0.928E-02    0.308E+00
DAV:  24    -0.797529835866E+03    0.74227E-02   -0.11089E-02 13392   0.321E-01    0.201E+00
DAV:  25    -0.797528691634E+03    0.11442E-02   -0.30333E-03 13400   0.181E-01    0.118E+00
DAV:  26    -0.797528930109E+03   -0.23848E-03   -0.29237E-04 11128   0.817E-02    0.122E+00
DAV:  27    -0.797528917273E+03    0.12836E-04   -0.40911E-05  7552   0.269E-02    0.119E+00
DAV:  28    -0.797528082028E+03    0.83524E-03   -0.20281E-03 11608   0.781E-02    0.109E+00
DAV:  29    -0.797527894646E+03    0.18738E-03   -0.51203E-04 11712   0.843E-02    0.113E+00
DAV:  30    -0.797527610100E+03    0.28455E-03   -0.38180E-04  8536   0.797E-02    0.846E-01
DAV:  31    -0.797527432865E+03    0.17724E-03   -0.42646E-04 12256   0.977E-02    0.321E-01
DAV:  32    -0.797527413437E+03    0.19428E-04   -0.16794E-04 11048   0.367E-02    0.224E-01
DAV:  33    -0.797527345421E+03    0.68015E-04   -0.15820E-04  8392   0.529E-02    0.927E-02
DAV:  34    -0.797527348751E+03   -0.33300E-05   -0.10221E-04  9352   0.409E-02
   1 F= -.79752735E+03 E0= -.79747706E+03  d E =-.100573E+00
```

This is critic2's table, with the atoms in order of atomic number. Volumes are in bohr³, each of 0.14818 Å³. The last column has the valence electrons in each basin, and the columns cp, ncp and mult, which label the sites, aren't used. Nor are Pop and Lap, the sums of the whole density and its Laplacian, which the cusps spoil.

```
* Integrated atomic properties
# Integrable properties 1 to 4
# Id   cp   ncp   Name  Z   mult     Volume            Pop             Lap          electrons
  1    1    1      N    7   --   1.37883427E+02  7.42464473E+00 -3.67726937E-02  5.43200806E+00
  2    2    2      N    7   --   1.11166403E+02  7.36821808E+00 -4.06889137E-02  5.39885062E+00
  3    3    3      N    7   --   1.32753784E+02  7.25012736E+00 -2.73576375E-01  5.23973773E+00
  4    4    4      N    7   --   1.23753627E+02  7.34518265E+00 -1.43819515E-01  5.37169575E+00
  5    5    5      N    7   --   1.37446866E+02  7.32696592E+00  4.47177486E-01  5.35432515E+00
  6    6    6      N    7   --   1.21959210E+02  7.30245472E+00  7.18338507E-03  5.27537549E+00
  7    7    7      N    7   --   1.25703681E+02  7.30948181E+00  1.16615480E-01  5.29105214E+00
  8    8    8      N    7   --   1.34381552E+02  7.27669721E+00 -1.37951382E-02  5.27140116E+00
  9    9    9      N    7   --   7.90657348E+01  7.43637826E+00 -2.78928670E-01  5.42505154E+00
  10   10   10     K    19  --   4.67097872E+02  1.91562716E+01 -3.21535126E-01  8.84786013E+00
  11   11   11     K    19  --   1.90016625E+02  1.77126269E+01  1.53867666E-02  8.30849554E+00
  12   12   12     K    19  --   5.34773454E+02  1.88706521E+01 -2.51065539E-01  8.98936674E+00
  13   13   13     K    19  --   2.95229726E+02  1.92394710E+01 -2.41933338E-01  8.46366470E+00
  14   14   14     K    19  --   8.84284693E+02  1.93543778E+01  1.62460375E-02  9.79559168E+00
  15   15   15     K    19  --   2.00893451E+02  2.24425762E+01  5.99699959E-01  8.31157664E+00
  16   16   16     Rb   37  --   5.76497971E+02  3.53976329E+01 -1.06138422E-01  8.89355036E+00
  17   17   17     Rb   37  --   6.63098573E+02  3.63223765E+01 -2.50629226E-01  9.15540746E+00
  18   18   18     Rb   37  --   6.47259598E+02  3.55345239E+01  1.90327355E-01  9.10263600E+00
  19   19   19     Rb   37  --   5.79008298E+02  3.74874290E+01 -2.66625860E-01  8.93579399E+00
  20   20   20     Rb   37  --   3.40343315E+02  3.49244526E+01  1.66735428E-01  8.43671274E+00
  21   21   21     Rb   37  --   2.64355333E+02  3.49032328E+01 -4.81393351E-02  8.29180417E+00
  22   22   22     Rb   37  --   3.45114417E+02  3.49930869E+01  8.38026406E-02  8.51641670E+00
  23   23   23     Cs   55  --   3.14763575E+02  5.19972143E+01  3.12319437E-01  8.30435573E+00
  24   24   24     Cs   55  --   3.69299215E+02  5.57067009E+01 -8.24425748E-01  8.39795469E+00
  25   25   25     Cs   55  --   2.89555963E+02  5.15870855E+01  2.71966564E-01  8.32242446E+00
  26   26   26     Cs   55  --   2.99683265E+02  5.16625007E+01  3.05609686E-01  8.27913326E+00
  27   27   27     Cs   55  --   2.94141147E+02  5.75876729E+01 -5.59210504E-01  8.29917376E+00
  28   28   28     Cs   55  --   3.17866193E+02  5.69588669E+01 -5.32033058E-01  8.29257202E+00
  29   29   29     Cs   55  --   3.79643459E+02  5.25682721E+01 -5.75701931E-02  8.37718970E+00
  30   30   30     Tl   81  --   3.29395489E+02  8.32280592E+01 -3.07039448E-01  1.55952489E+01
  31   31   31     Tl   81  --   3.92744226E+02  7.59049178E+01 -1.56271206E-01  1.58012276E+01
  32   32   32     Tl   81  --   3.46947540E+02  8.23891089E+01  9.85475287E-01  1.56252051E+01
  33   33   33     Tl   81  --   3.15152527E+02  7.53948748E+01  2.00246600E-01  1.55843764E+01
  34   34   34     Tl   81  --   3.89293822E+02  9.46265534E+01  6.63741214E-01  1.58330062E+01
  35   35   35     Tl   81  --   3.06415912E+02  7.69883964E+01 -8.66456817E-02  1.56384431E+01
  36   36   36     Tl   81  --   3.01025769E+02  7.68803407E+01  4.14310666E-01  1.55413144E+01
------------------------------------------------------------------------------------------------
  Sum                            1.17380157E+04  1.37585943E+03  4.01267908E-11  3.30000000E+02
```

critic2 took 18.5 s, reading the grids included, with 16 threads (AMD EPYC).

The basins hold 330.000 of the cell's 330 valence electrons, and fill 1739.39 of its 1739.39 Å³. An atom's charge is the valence count that the calculation gives it, less the electrons N in its basin. Its radius is that of a sphere of the basin's volume.

| Site | Atoms | Fractional position | Valence | N | Charge (e) | Volume (Å³) | Radius (Å) |
| --- | --- | --- | --- | --- | --- | --- | --- |
| Cs1 | 1 | 0.935 0.718 0.239 | 9 | 8.304 | +0.696 | 46.64 | 2.23 |
| Cs2 | 1 | 0.234 0.156 0.959 | 9 | 8.398 | +0.602 | 54.72 | 2.36 |
| Cs3 | 1 | 0.222 0.567 0.103 | 9 | 8.322 | +0.678 | 42.91 | 2.17 |
| Cs4 | 1 | 0.502 0.957 0.132 | 9 | 8.279 | +0.721 | 44.41 | 2.20 |
| Cs5 | 1 | 0.960 0.173 0.130 | 9 | 8.299 | +0.701 | 43.59 | 2.18 |
| Cs6 | 1 | 0.508 0.381 0.228 | 9 | 8.293 | +0.707 | 47.10 | 2.24 |
| Cs7 | 1 | 0.521 0.959 0.347 | 9 | 8.377 | +0.623 | 56.26 | 2.38 |
| K1 | 1 | 0.466 0.280 0.771 | 9 | 8.848 | +0.152 | 69.22 | 2.55 |
| K2 | 1 | 0.729 0.103 0.940 | 9 | 8.309 | +0.691 | 28.16 | 1.89 |
| K3 | 1 | 0.046 0.929 0.754 | 9 | 8.989 | +0.011 | 79.25 | 2.66 |
| K4 | 1 | 0.578 0.776 0.774 | 9 | 8.464 | +0.536 | 43.75 | 2.19 |
| K5 | 1 | 0.674 0.427 0.437 | 9 | 9.796 | -0.796 | 131.04 | 3.15 |
| K6 | 1 | 0.243 0.680 0.920 | 9 | 8.312 | +0.688 | 29.77 | 1.92 |
| Rb1 | 1 | 0.831 0.866 0.539 | 9 | 8.894 | +0.106 | 85.43 | 2.73 |
| Rb2 | 1 | 0.845 0.345 0.619 | 9 | 9.155 | -0.155 | 98.26 | 2.86 |
| Rb3 | 1 | 0.323 0.616 0.610 | 9 | 9.103 | -0.103 | 95.91 | 2.84 |
| Rb4 | 1 | 0.331 0.118 0.562 | 9 | 8.936 | +0.064 | 85.80 | 2.74 |
| Rb5 | 1 | 0.172 0.520 0.400 | 9 | 8.437 | +0.563 | 50.43 | 2.29 |
| Rb6 | 1 | 0.053 0.074 0.340 | 9 | 8.292 | +0.708 | 39.17 | 2.11 |
| Rb7 | 1 | 0.961 0.425 0.807 | 9 | 8.516 | +0.484 | 51.14 | 2.30 |
| Tl1 | 1 | 0.560 0.368 0.037 | 15 | 15.595 | -0.595 | 48.81 | 2.27 |
| Tl2 | 1 | 0.848 0.756 0.887 | 15 | 15.801 | -0.801 | 58.20 | 2.40 |
| Tl3 | 1 | 0.937 0.817 0.021 | 15 | 15.625 | -0.625 | 51.41 | 2.31 |
| Tl4 | 1 | 0.596 0.724 0.993 | 15 | 15.584 | -0.584 | 46.70 | 2.23 |
| Tl5 | 1 | 0.595 0.476 0.898 | 15 | 15.833 | -0.833 | 57.69 | 2.40 |
| Tl6 | 1 | 0.892 0.471 0.980 | 15 | 15.638 | -0.638 | 45.41 | 2.21 |
| Tl7 | 1 | 0.760 0.578 0.107 | 15 | 15.541 | -0.541 | 44.61 | 2.20 |
| N1 | 1 | 0.815 0.060 0.259 | 5 | 5.432 | -0.432 | 20.43 | 1.70 |
| N2 | 1 | 0.308 0.090 0.249 | 5 | 5.399 | -0.399 | 16.47 | 1.58 |
| N3 | 1 | 0.320 0.708 0.219 | 5 | 5.240 | -0.240 | 19.67 | 1.67 |
| N4 | 1 | 0.716 0.060 0.227 | 5 | 5.372 | -0.372 | 18.34 | 1.64 |
| N5 | 1 | 0.122 0.396 0.276 | 5 | 5.354 | -0.354 | 20.37 | 1.69 |
| N6 | 1 | 0.078 0.361 0.232 | 5 | 5.275 | -0.275 | 18.07 | 1.63 |
| N7 | 1 | 0.220 0.096 0.213 | 5 | 5.291 | -0.291 | 18.63 | 1.64 |
| N8 | 1 | 0.235 0.776 0.314 | 5 | 5.271 | -0.271 | 19.91 | 1.68 |
| N9 | 1 | 0.280 0.742 0.266 | 5 | 5.425 | -0.425 | 11.72 | 1.41 |

For an error bar the charges were found again in r²SCAN with lighter settings: 500 eV, a 3×3×1 mesh, a grid of 108×108×270 points and no rVV10.

```
* Integrated atomic properties
# Integrable properties 1 to 4
# Id   cp   ncp   Name  Z   mult     Volume            Pop             Lap          electrons
  1    1    1      N    7   --   1.37726038E+02  7.44380928E+00 -1.21371543E-02  5.43204374E+00
  2    2    2      N    7   --   1.11171756E+02  7.36401561E+00 -1.55187544E-02  5.36853876E+00
  3    3    3      N    7   --   1.32554456E+02  7.19117184E+00  9.69704444E-03  5.23112114E+00
  4    4    4      N    7   --   1.23777938E+02  7.32189177E+00  4.34886745E-02  5.37956831E+00
  5    5    5      N    7   --   1.38185044E+02  7.37495967E+00  8.21369240E-03  5.39540823E+00
  6    6    6      N    7   --   1.22021323E+02  7.22475201E+00  2.70228282E-02  5.24261874E+00
  7    7    7      N    7   --   1.26186892E+02  7.26674802E+00  6.90406660E-02  5.32684033E+00
  8    8    8      N    7   --   1.33965034E+02  7.25128300E+00  5.85585528E-02  5.27014958E+00
  9    9    9      N    7   --   7.92620870E+01  7.53991033E+00 -1.54101535E-01  5.43227901E+00
  10   10   10     K    19  --   4.88072599E+02  1.82430498E+01  2.39354412E-02  8.89595574E+00
  11   11   11     K    19  --   1.90601744E+02  1.81581734E+01 -7.59870834E-02  8.31043739E+00
  12   12   12     K    19  --   5.48644033E+02  1.89975044E+01 -8.71495025E-02  9.02402015E+00
  13   13   13     K    19  --   2.93672704E+02  1.81412558E+01  1.80596063E-01  8.46215718E+00
  14   14   14     K    19  --   9.16869762E+02  2.19189942E+01 -3.05029564E-01  9.86967932E+00
  15   15   15     K    19  --   2.00754665E+02  1.73314607E+01  2.95175131E-01  8.31125812E+00
  16   16   16     Rb   37  --   5.73994410E+02  3.51584609E+01 -2.80136936E-02  8.88511819E+00
  17   17   17     Rb   37  --   6.24816269E+02  3.62100112E+01  1.40321570E+00  9.06191589E+00
  18   18   18     Rb   37  --   6.49424694E+02  3.54371638E+01  8.94654842E-02  9.10402981E+00
  19   19   19     Rb   37  --   5.54656328E+02  3.52906441E+01 -4.28551123E-02  8.87585671E+00
  20   20   20     Rb   37  --   3.39792630E+02  3.51298685E+01  1.35329088E-01  8.43849196E+00
  21   21   21     Rb   37  --   2.64119168E+02  3.48592438E+01  1.77008031E-01  8.29416430E+00
  22   22   22     Rb   37  --   3.41721791E+02  4.54683290E+01 -7.94994626E-01  8.50872668E+00
  23   23   23     Cs   55  --   3.13781026E+02  5.08763398E+01  1.23118618E-01  8.29859701E+00
  24   24   24     Cs   55  --   3.68758527E+02  5.53263145E+01 -1.57442714E-02  8.39611100E+00
  25   25   25     Cs   55  --   2.89522488E+02  5.44591403E+01 -1.04137991E+00  8.32166080E+00
  26   26   26     Cs   55  --   2.99566307E+02  5.03873785E+01  7.50406144E-02  8.27647897E+00
  27   27   27     Cs   55  --   2.94132741E+02  5.28377186E+01 -6.31491688E-01  8.29776941E+00
  28   28   28     Cs   55  --   3.18278771E+02  5.39592496E+01 -6.89259734E-01  8.29189077E+00
  29   29   29     Cs   55  --   3.78287524E+02  5.01145087E+01  9.32506259E-03  8.37327465E+00
  30   30   30     Tl   81  --   3.29224840E+02  7.60161709E+01  9.90324358E-01  1.55933027E+01
  31   31   31     Tl   81  --   3.92174276E+02  7.47562303E+01 -4.81022375E-01  1.58011138E+01
  32   32   32     Tl   81  --   3.47219853E+02  8.07307565E+01 -3.69622567E-01  1.56268790E+01
  33   33   33     Tl   81  --   3.15104232E+02  7.81011218E+01 -7.69416466E-02  1.55838379E+01
  34   34   34     Tl   81  --   3.89067263E+02  7.46872184E+01  2.02531904E-01  1.58329090E+01
  35   35   35     Tl   81  --   3.06524754E+02  7.65915207E+01  1.50226203E-01  1.56381743E+01
  36   36   36     Tl   81  --   3.00519986E+02  7.64244021E+01  7.52756625E-01  1.55391264E+01
  37    --   --    ??   --  --   3.86176177E+00  8.51583690E-03 -2.82057131E-03  8.49225650E-03
------------------------------------------------------------------------------------------------
  Sum                            1.17380157E+04  1.34159929E+03  1.65352974E-12  3.29999997E+02
```

critic2 took 10.7 s, reading the grids included, with 16 threads (AMD EPYC).

The error bar is the size of the change in each element's mean. It covers the settings, but neither the functional nor the choice of how to divide space.

| Element | First run (e) | Lighter settings (e) | ± |
| --- | --- | --- | --- |
| Cs | +0.675 | +0.678 | 0.002 |
| Rb | +0.238 | +0.262 | 0.023 |
| K | +0.214 | +0.188 | 0.026 |
| Tl | -0.660 | -0.659 | 0.000 |
| N | -0.340 | -0.342 | 0.002 |

Hirshfeld's rule divides space otherwise. It shares the density at each point among the atoms in proportion to their free, neutral densities, and usually gives smaller charges. Here it was applied to the smooth valence density of the first run.

```
* Integrated atomic properties
# Integrable properties 1 to 4
# Id   cp   ncp   Name  Z   mult     Volume            Pop             Lap          electrons
  1    1    1      N    7   --   9.66438143E+01  7.14952254E+00 -6.64304609E-01  5.15728972E+00
  2    2    2      N    7   --   8.77257837E+01  7.12006970E+00 -6.15423989E-01  5.15077244E+00
  3    3    3      N    7   --   9.58432696E+01  7.24016815E+00 -7.09737799E-01  5.23043279E+00
  4    4    4      N    7   --   9.36411811E+01  7.12910988E+00 -6.91407187E-01  5.15608936E+00
  5    5    5      N    7   --   9.92416923E+01  7.09447689E+00 -6.19776949E-01  5.12227534E+00
  6    6    6      N    7   --   9.51378375E+01  7.11884609E+00 -5.70477067E-01  5.09216173E+00
  7    7    7      N    7   --   9.25643493E+01  7.13347273E+00 -5.84588647E-01  5.11537054E+00
  8    8    8      N    7   --   9.61557625E+01  7.26084652E+00 -7.03206914E-01  5.25617905E+00
  9    9    9      N    7   --   7.33569284E+01  6.91207672E+00 -2.57258398E-01  4.90021714E+00
  10   10   10     K    19  --   4.66997011E+02  1.92513083E+01  1.40727423E-01  8.94004686E+00
  11   11   11     K    19  --   2.97264022E+02  1.82780845E+01  5.92473892E-01  8.86005170E+00
  12   12   12     K    19  --   4.83711910E+02  1.88405728E+01  1.36258131E-01  8.95653247E+00
  13   13   13     K    19  --   4.49105233E+02  1.97017261E+01  2.32260764E-01  8.92156249E+00
  14   14   14     K    19  --   5.16155165E+02  1.85845015E+01  3.02054447E-02  9.02362591E+00
  15   15   15     K    19  --   3.14796627E+02  2.29948167E+01  5.02428126E-01  8.85211564E+00
  16   16   16     Rb   37  --   6.09572162E+02  3.54844337E+01 -5.74331538E-03  8.98050464E+00
  17   17   17     Rb   37  --   5.76026881E+02  3.61484581E+01 -9.59730905E-03  8.98188828E+00
  18   18   18     Rb   37  --   5.84807838E+02  3.54147185E+01 -1.02621445E-02  8.98318178E+00
  19   19   19     Rb   37  --   5.93390925E+02  3.75370014E+01 -4.79436346E-03  8.98555032E+00
  20   20   20     Rb   37  --   4.96213835E+02  3.53578090E+01  4.47008972E-01  8.86981641E+00
  21   21   21     Rb   37  --   4.05527871E+02  3.54164176E+01  8.52153069E-01  8.80333922E+00
  22   22   22     Rb   37  --   4.43445222E+02  3.53552088E+01  2.59843819E-01  8.87508064E+00
  23   23   23     Cs   55  --   4.03734744E+02  5.24476331E+01  9.81965408E-01  8.75331945E+00
  24   24   24     Cs   55  --   4.51697187E+02  5.60871178E+01  4.40635181E-01  8.77617872E+00
  25   25   25     Cs   55  --   3.57898391E+02  5.20395386E+01  8.72488602E-01  8.76910450E+00
  26   26   26     Cs   55  --   3.78688382E+02  5.21388420E+01  9.83145954E-01  8.75133641E+00
  27   27   27     Cs   55  --   3.69988912E+02  5.80656172E+01  1.00489861E+00  8.77322303E+00
  28   28   28     Cs   55  --   4.08438695E+02  5.74253081E+01  9.67996303E-01  8.75668261E+00
  29   29   29     Cs   55  --   5.16508087E+02  5.30114123E+01  7.32239690E-01  8.82125337E+00
  30   30   30     Tl   81  --   2.57878199E+02  8.28137525E+01 -5.38864672E-01  1.51887489E+01
  31   31   31     Tl   81  --   2.67056745E+02  7.53162247E+01 -5.59660045E-01  1.52230342E+01
  32   32   32     Tl   81  --   2.62639035E+02  8.19430814E+01 -5.47121404E-01  1.51875674E+01
  33   33   33     Tl   81  --   2.41179100E+02  7.49759239E+01 -4.80218045E-01  1.51722829E+01
  34   34   34     Tl   81  --   2.66086186E+02  9.40068470E+01 -5.81191811E-01  1.52234186E+01
  35   35   35     Tl   81  --   2.38867328E+02  7.65311746E+01 -5.32111508E-01  1.51885601E+01
  36   36   36     Tl   81  --   2.50029401E+02  7.65333059E+01 -4.90983207E-01  1.52012053E+01
------------------------------------------------------------------------------------------------
  Sum                            1.17380157E+04  1.37585943E+03 -4.62907990E-10  3.30000000E+02
```

critic2 took 40.4 s, reading the grids included, with 16 threads (AMD EPYC).

| Element | Valence | Mean N | Hirshfeld charge (e) | Bader charge (e) |
| --- | --- | --- | --- | --- |
| Cs | 9 | 8.772 | +0.228 | +0.675 |
| Rb | 9 | 8.926 | +0.074 | +0.238 |
| K | 9 | 8.926 | +0.074 | +0.214 |
| Tl | 15 | 15.198 | -0.198 | -0.660 |
| N | 5 | 5.131 | -0.131 | -0.340 |

The nominal charges are oxidation states that were assumed with the composition, and not calculated, so they need not be this structure's. Against them the mean Bader charges are Cs +0.68 for +1 (68%), Rb +0.24 for +1 (24%), K +0.21 for +1 (21%), Tl -0.66 for +1 (the opposite sign) and N -0.34 for -3 (11%).

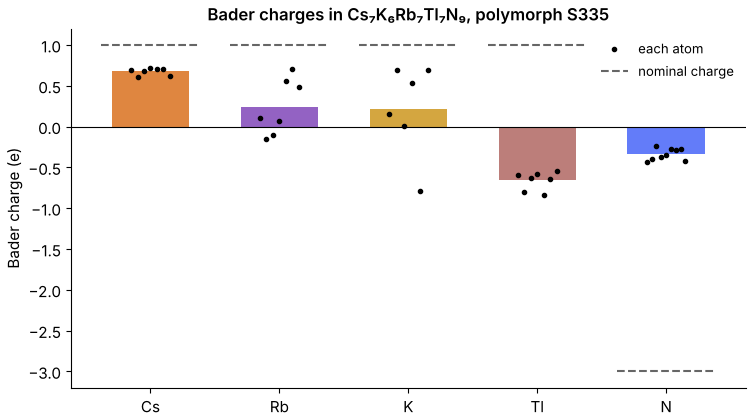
The Bader charge of each atom (dots) and each element's mean (bars), with the assumed nominal charges (dashed).

Neighbours are pairs with no third atom in the sphere that they span, and within 1.2 times either atom's nearest distance, with each distance scaled by the two covalent radii. A contact with under a fifth of the density of the densest one between the same elements is left out, as is one whose line dips twice. Along each pair's straight line the density of all electrons was interpolated, and its least value found. That lies close to the bond critical point of an unbent bond. It is low where closed shells touch, and higher where electrons are shared. Its place divides the distance into two radii.

| Pair | Distance (Å) | In the cell | Least density (e/Å³) | First radius (Å) | Second radius (Å) |
| --- | --- | --- | --- | --- | --- |
| N5–N6 | 1.147 | 1 | 4.221 | 0.57 | 0.57 |
| N2–N7 | 1.151 | 1 | 4.166 | 0.58 | 0.58 |
| N1–N4 | 1.164 | 1 | 4.040 | 0.58 | 0.58 |
| N3–N9 | 1.175 | 1 | 3.577 | 0.47 | 0.70 |
| N8–N9 | 1.180 | 1 | 3.530 | 0.46 | 0.72 |
| Tl1–Tl7 | 3.130 | 1 | 0.202 | 1.56 | 1.56 |
| Tl3–Tl7 | 3.140 | 1 | 0.199 | 1.57 | 1.57 |
| Tl4–Tl5 | 3.160 | 1 | 0.185 | 1.58 | 1.58 |
| Tl2–Tl4 | 3.177 | 1 | 0.181 | 1.59 | 1.59 |
| Tl4–Tl7 | 3.196 | 1 | 0.176 | 1.60 | 1.60 |
| Tl2–Tl6 | 3.197 | 1 | 0.176 | 1.60 | 1.60 |
| Tl6–Tl7 | 3.223 | 1 | 0.171 | 1.61 | 1.61 |
| Tl3–Tl4 | 3.227 | 1 | 0.172 | 1.61 | 1.61 |
| Tl1–Tl5 | 3.232 | 1 | 0.175 | 1.62 | 1.62 |
| Tl1–Tl4 | 3.246 | 1 | 0.164 | 1.62 | 1.62 |
| Tl1–Tl6 | 3.248 | 1 | 0.166 | 1.62 | 1.62 |
| Tl5–Tl6 | 3.268 | 1 | 0.160 | 1.63 | 1.63 |
| Tl2–Tl3 | 3.271 | 1 | 0.166 | 1.64 | 1.64 |
| Tl3–Tl6 | 3.285 | 1 | 0.156 | 1.64 | 1.64 |
| Tl2–Tl5 | 3.337 | 1 | 0.152 | 1.67 | 1.67 |
| Tl4–Tl6 | 3.389 | 1 | 0.126 | 1.69 | 1.69 |
| Rb6–N1 | 2.844 | 1 | 0.117 | 1.48 | 1.37 |
| Rb5–N8 | 2.920 | 1 | 0.109 | 1.52 | 1.40 |
| Rb6–N2 | 2.954 | 1 | 0.097 | 1.54 | 1.42 |
| Rb6–N8 | 3.115 | 1 | 0.072 | 1.62 | 1.50 |
| Rb5–N5 | 3.136 | 1 | 0.064 | 1.63 | 1.51 |
| Cs5–N7 | 3.071 | 1 | 0.101 | 1.69 | 1.38 |
| Cs7–N2 | 3.107 | 1 | 0.096 | 1.68 | 1.43 |
| Cs5–N4 | 3.116 | 1 | 0.100 | 1.68 | 1.43 |
| Cs4–N4 | 3.117 | 1 | 0.092 | 1.68 | 1.43 |
| Cs6–N2 | 3.129 | 1 | 0.093 | 1.72 | 1.41 |
| Cs1–N9 | 3.132 | 1 | 0.082 | 1.75 | 1.38 |
| Cs3–N3 | 3.142 | 1 | 0.091 | 1.70 | 1.45 |
| Cs7–N8 | 3.156 | 1 | 0.096 | 1.70 | 1.45 |
| Cs5–N6 | 3.169 | 1 | 0.083 | 1.71 | 1.46 |
| Cs7–N4 | 3.218 | 1 | 0.083 | 1.74 | 1.48 |
| Cs4–N3 | 3.241 | 1 | 0.078 | 1.75 | 1.49 |
| Cs5–N1 | 3.242 | 1 | 0.081 | 1.75 | 1.49 |
| Cs7–N1 | 3.270 | 1 | 0.075 | 1.77 | 1.50 |
| Cs4–N7 | 3.277 | 1 | 0.072 | 1.77 | 1.51 |
| Cs4–N2 | 3.349 | 1 | 0.066 | 1.81 | 1.54 |
| Rb7–Tl2 | 3.613 | 1 | 0.066 | 1.70 | 1.91 |
| Rb7–Tl5 | 3.754 | 1 | 0.054 | 1.73 | 2.03 |
| Rb7–Tl6 | 3.974 | 1 | 0.047 | 1.79 | 2.19 |
| K2–Tl2 | 3.473 | 1 | 0.064 | 1.56 | 1.91 |
| K2–Tl5 | 3.541 | 1 | 0.060 | 1.59 | 1.95 |
| K2–Tl3 | 3.545 | 1 | 0.058 | 1.60 | 1.95 |
| K4–Tl2 | 3.553 | 1 | 0.062 | 1.56 | 1.99 |
| K2–Tl1 | 3.568 | 1 | 0.056 | 1.61 | 1.96 |
| K6–Tl5 | 3.569 | 1 | 0.054 | 1.61 | 1.96 |
| K6–Tl2 | 3.618 | 1 | 0.053 | 1.59 | 2.03 |
| K6–Tl4 | 3.622 | 1 | 0.057 | 1.59 | 2.03 |
| K3–Tl2 | 3.646 | 1 | 0.058 | 1.57 | 2.08 |
| K2–Tl4 | 3.662 | 1 | 0.055 | 1.61 | 2.05 |
| K6–Tl3 | 3.674 | 1 | 0.050 | 1.62 | 2.06 |
| K1–Tl5 | 3.683 | 1 | 0.055 | 1.58 | 2.10 |
| K4–Tl5 | 3.723 | 1 | 0.051 | 1.64 | 2.08 |
| K2–Tl6 | 3.756 | 1 | 0.050 | 1.62 | 2.14 |
| K6–Tl6 | 3.770 | 1 | 0.050 | 1.62 | 2.15 |
| Cs3–Tl1 | 3.704 | 1 | 0.069 | 1.85 | 1.85 |
| Cs1–Tl7 | 3.728 | 1 | 0.079 | 1.79 | 1.94 |
| Cs3–Tl3 | 3.759 | 1 | 0.066 | 1.84 | 1.92 |
| Cs6–Tl7 | 3.797 | 1 | 0.071 | 1.86 | 1.94 |
| Cs4–Tl4 | 3.914 | 1 | 0.055 | 1.92 | 2.00 |
| Cs5–Tl7 | 3.945 | 1 | 0.050 | 1.93 | 2.01 |
| Cs2–Tl1 | 3.998 | 1 | 0.055 | 1.92 | 2.08 |
| Cs4–Tl7 | 4.038 | 1 | 0.043 | 1.98 | 2.06 |
| Cs3–Tl7 | 4.043 | 1 | 0.049 | 1.94 | 2.10 |
| Cs2–Tl6 | 4.070 | 1 | 0.046 | 1.95 | 2.12 |
| Cs4–Tl1 | 4.101 | 1 | 0.045 | 1.97 | 2.13 |
| Cs5–Tl3 | 4.117 | 1 | 0.042 | 1.98 | 2.14 |
| Cs2–Tl3 | 4.131 | 1 | 0.047 | 1.94 | 2.19 |
| Cs5–Tl6 | 4.194 | 1 | 0.041 | 2.01 | 2.18 |
| Cs3–Tl4 | 4.223 | 1 | 0.041 | 2.03 | 2.20 |
| Cs3–Tl6 | 4.250 | 1 | 0.041 | 2.00 | 2.25 |
| Cs6–Tl1 | 4.336 | 1 | 0.039 | 2.04 | 2.30 |
| Cs2–Tl5 | 4.396 | 1 | 0.035 | 2.07 | 2.33 |
| Cs5–Tl1 | 4.423 | 1 | 0.030 | 2.12 | 2.30 |
| Cs3–Cs6 | 4.120 | 1 | 0.027 | 2.06 | 2.06 |
| Cs1–Cs3 | 4.148 | 1 | 0.026 | 2.07 | 2.07 |
| Cs3–Cs5 | 4.197 | 1 | 0.024 | 2.10 | 2.10 |
| Cs3–Cs4 | 4.370 | 1 | 0.017 | 2.19 | 2.19 |
| Cs4–Cs6 | 4.449 | 1 | 0.015 | 2.22 | 2.22 |
| Cs2–Cs5 | 4.453 | 1 | 0.016 | 2.23 | 2.23 |
| Cs1–Rb6 | 4.173 | 1 | 0.019 | 2.21 | 1.96 |
| Cs7–Rb6 | 4.215 | 1 | 0.020 | 2.19 | 2.02 |
| K6–Rb7 | 4.392 | 1 | 0.017 | 2.11 | 2.28 |
| K2–Rb7 | 4.432 | 1 | 0.015 | 2.13 | 2.30 |
| K5–Rb2 | 4.456 | 1 | 0.016 | 2.14 | 2.32 |
| K5–Rb5 | 4.486 | 1 | 0.018 | 2.24 | 2.24 |
| K4–Rb7 | 4.562 | 1 | 0.022 | 2.19 | 2.37 |
| K5–Rb5 | 4.570 | 1 | 0.018 | 2.29 | 2.29 |
| K3–Rb7 | 4.578 | 1 | 0.018 | 2.20 | 2.38 |
| K3–K4 | 4.343 | 1 | 0.017 | 2.17 | 2.17 |
| K4–K6 | 4.359 | 1 | 0.015 | 2.18 | 2.18 |
| K1–K4 | 4.498 | 1 | 0.017 | 2.29 | 2.20 |
| K1–K4 | 4.516 | 1 | 0.015 | 2.30 | 2.21 |
| Rb5–Rb6 | 4.408 | 1 | 0.014 | 2.20 | 2.20 |
| Rb3–Rb4 | 4.476 | 1 | 0.015 | 2.24 | 2.24 |
| Rb2–Rb7 | 4.535 | 1 | 0.015 | 2.27 | 2.27 |
| Rb3–Rb4 | 4.582 | 1 | 0.016 | 2.29 | 2.29 |
| Cs3–K6 | 4.187 | 1 | 0.017 | 2.26 | 1.93 |
| Cs2–K6 | 4.333 | 1 | 0.014 | 2.34 | 1.99 |
| Cs2–K2 | 4.359 | 1 | 0.015 | 2.35 | 2.01 |
| Cs2–K2 | 4.507 | 1 | 0.014 | 2.43 | 2.07 |

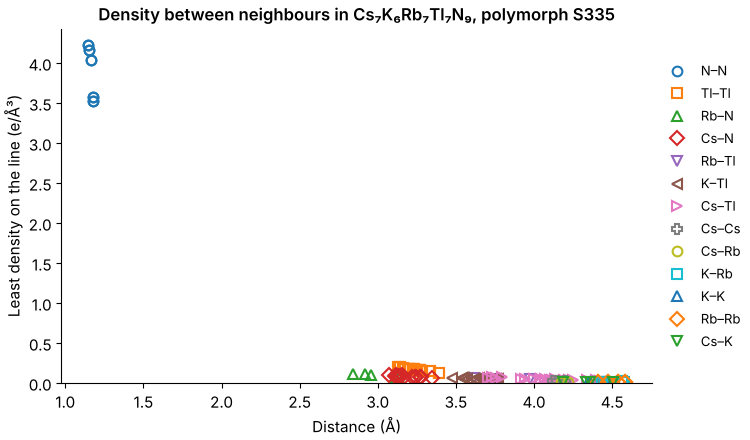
The least electron density on the straight line between each pair of neighbours, against their distance.

This is the density in e/Å³ along the densest contact of each pair of elements, against the share of the way from the first atom to the second.

| Share | N–N, 1.15 Å | Tl–Tl, 3.13 Å | Rb–N, 2.84 Å | Cs–N, 3.07 Å | Rb–Tl, 3.61 Å | K–Tl, 3.47 Å | Cs–Tl, 3.73 Å | Cs–Cs, 4.12 Å | Cs–Rb, 4.21 Å | K–Rb, 4.56 Å | K–K, 4.34 Å | Rb–Rb, 4.58 Å | Cs–K, 4.19 Å |
| --- | --- | --- | --- | --- | --- | --- | --- | --- | --- | --- | --- | --- | --- |
| 0.15 | 20 | 16.2 | 9.64 | 15.9 | 3.75 | 3.63 | 6.42 | 4.01 | 3.64 | 2.02 | 2.33 | 2.11 | 3.75 |
| 0.20 | 8.06 | 6.28 | 3.27 | 4.12 | 1.86 | 1.94 | 1.95 | 1.47 | 1.37 | 0.665 | 0.839 | 0.878 | 1.4 |
| 0.25 | 5.29 | 2.38 | 1.93 | 1.78 | 0.919 | 0.842 | 1 | 0.743 | 0.676 | 0.2 | 0.268 | 0.315 | 0.69 |
| 0.30 | 4.66 | 1 | 1.13 | 1.04 | 0.414 | 0.343 | 0.519 | 0.35 | 0.307 | 0.0667 | 0.0887 | 0.11 | 0.313 |
| 0.35 | 4.45 | 0.505 | 0.614 | 0.612 | 0.185 | 0.147 | 0.257 | 0.157 | 0.134 | 0.0319 | 0.0359 | 0.0433 | 0.136 |
| 0.40 | 4.33 | 0.305 | 0.325 | 0.343 | 0.0948 | 0.0789 | 0.134 | 0.0709 | 0.0595 | 0.0236 | 0.0215 | 0.023 | 0.06 |
| 0.45 | 4.25 | 0.224 | 0.181 | 0.193 | 0.0671 | 0.0636 | 0.0864 | 0.0363 | 0.0305 | 0.022 | 0.0178 | 0.017 | 0.0299 |
| 0.50 | 4.22 | 0.202 | 0.123 | 0.12 | 0.0704 | 0.0743 | 0.0801 | 0.0269 | 0.0208 | 0.0219 | 0.0171 | 0.0157 | 0.019 |
| 0.55 | 4.25 | 0.223 | 0.125 | 0.101 | 0.0959 | 0.107 | 0.102 | 0.0349 | 0.0212 | 0.0229 | 0.0178 | 0.0169 | 0.0167 |
| 0.60 | 4.34 | 0.304 | 0.181 | 0.13 | 0.15 | 0.171 | 0.152 | 0.0676 | 0.033 | 0.0279 | 0.0216 | 0.0228 | 0.0213 |
| 0.65 | 4.46 | 0.504 | 0.308 | 0.22 | 0.262 | 0.306 | 0.255 | 0.152 | 0.0722 | 0.0468 | 0.036 | 0.0432 | 0.0414 |
| 0.70 | 4.66 | 1 | 0.562 | 0.413 | 0.52 | 0.618 | 0.482 | 0.342 | 0.185 | 0.113 | 0.0888 | 0.11 | 0.11 |
| 0.75 | 5.31 | 2.38 | 1.05 | 0.813 | 1.22 | 1.46 | 1.07 | 0.734 | 0.487 | 0.318 | 0.269 | 0.315 | 0.33 |
| 0.80 | 8.03 | 6.28 | 1.9 | 1.58 | 3.43 | 4.08 | 2.98 | 1.46 | 1.2 | 0.886 | 0.839 | 0.878 | 0.984 |
| 0.85 | 20.1 | 16.2 | 3.17 | 2.85 | 10.5 | 11.9 | 9.47 | 4.02 | 2.56 | 2.13 | 2.33 | 2.11 | 2.56 |

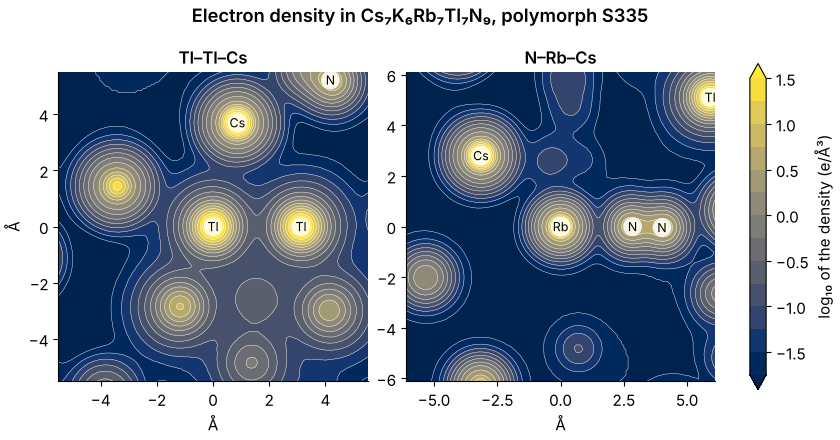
The density of all electrons in planes through Tl–Tl–Cs and N–Rb–Cs, with contours a quarter of a decade apart. Atoms within 0.35 Å of a plane are labelled.

The electron localisation function, ELF, is near 1 where electrons pair, 0.5 in a uniform gas, and near 0 between closed shells. It was found from the smooth valence orbitals on a grid of 54×54×140 points, so it is only qualitative near a nucleus, and means nothing inside the cores. These are its values along the same lines.

| Share | N–N | Tl–Tl | Rb–N | Cs–N | Rb–Tl | K–Tl | Cs–Tl | Cs–Cs | Cs–Rb | K–Rb | K–K | Rb–Rb | Cs–K |
| --- | --- | --- | --- | --- | --- | --- | --- | --- | --- | --- | --- | --- | --- |
| 0.25 | 0.50 | 0.25 | 0.89 | 0.89 | 0.87 | 0.82 | 0.89 | 0.90 | 0.89 | 0.47 | 0.62 | 0.73 | 0.89 |
| 0.30 | 0.65 | 0.36 | 0.88 | 0.90 | 0.73 | 0.59 | 0.82 | 0.83 | 0.81 | 0.09 | 0.19 | 0.38 | 0.81 |
| 0.35 | 0.76 | 0.35 | 0.80 | 0.85 | 0.37 | 0.19 | 0.61 | 0.67 | 0.58 | 0.03 | 0.03 | 0.08 | 0.58 |
| 0.40 | 0.83 | 0.29 | 0.55 | 0.72 | 0.09 | 0.04 | 0.23 | 0.28 | 0.20 | 0.05 | 0.03 | 0.04 | 0.22 |
| 0.45 | 0.86 | 0.27 | 0.17 | 0.37 | 0.05 | 0.04 | 0.08 | 0.04 | 0.04 | 0.11 | 0.05 | 0.05 | 0.05 |
| 0.50 | 0.87 | 0.27 | 0.04 | 0.08 | 0.10 | 0.12 | 0.10 | 0.01 | 0.01 | 0.13 | 0.08 | 0.08 | 0.02 |
| 0.55 | 0.86 | 0.27 | 0.06 | 0.04 | 0.24 | 0.27 | 0.28 | 0.03 | 0.01 | 0.07 | 0.05 | 0.05 | 0.01 |
| 0.60 | 0.83 | 0.28 | 0.28 | 0.13 | 0.34 | 0.33 | 0.45 | 0.24 | 0.03 | 0.04 | 0.03 | 0.04 | 0.01 |
| 0.65 | 0.76 | 0.35 | 0.70 | 0.53 | 0.36 | 0.35 | 0.45 | 0.65 | 0.20 | 0.06 | 0.04 | 0.09 | 0.05 |
| 0.70 | 0.65 | 0.36 | 0.88 | 0.84 | 0.40 | 0.40 | 0.44 | 0.83 | 0.58 | 0.30 | 0.20 | 0.38 | 0.31 |
| 0.75 | 0.50 | 0.25 | 0.92 | 0.92 | 0.36 | 0.33 | 0.41 | 0.90 | 0.81 | 0.71 | 0.61 | 0.73 | 0.69 |

| Pair | Mean ELF where the density is least |
| --- | --- |
| N–N | 0.82 |
| Tl–Tl | 0.24 |
| Rb–N | 0.03 |
| Cs–N | 0.04 |
| Rb–Tl | 0.05 |
| K–Tl | 0.04 |
| Cs–Tl | 0.06 |
| Cs–Cs | 0.01 |
| Cs–Rb | 0.01 |
| K–Rb | 0.11 |
| K–K | 0.11 |
| Rb–Rb | 0.05 |
| Cs–K | 0.02 |

Its maxima above 0.6 that lie over 0.45 Å from every nucleus mark bonding pairs, lone pairs, or the closed outer shell of an anion or a cation. One this close to a heavy atom can lie inside its core. In a void with almost no density the function is unreliable. Those over 0.5 Å beyond the nearest atom's covalent radius aren't listed. This is the highest beside each site.

| Nearest site | ELF | Fractional position | Distance (Å) | Next nearest | Its distance (Å) |
| --- | --- | --- | --- | --- | --- |
| N6 | 0.94 | 0.056 0.352 0.207 | 0.62 | N5 | 1.76 |
| N5 | 0.94 | 0.148 0.426 0.300 | 0.67 | N6 | 1.81 |
| N7 | 0.93 | 0.167 0.093 0.193 | 0.67 | N2 | 1.82 |
| N2 | 0.93 | 0.352 0.093 0.271 | 0.65 | N7 | 1.80 |
| N4 | 0.93 | 0.685 0.074 0.200 | 0.68 | N1 | 1.80 |
| N1 | 0.93 | 0.833 0.056 0.286 | 0.63 | N4 | 1.72 |
| Cs3 | 0.91 | 0.222 0.556 0.064 | 0.89 | K6 | 3.37 |
| Cs5 | 0.91 | 0.926 0.167 0.093 | 0.90 | N4 | 3.55 |
| Cs1 | 0.91 | 0.833 0.741 0.236 | 0.91 | N1 | 2.89 |
| Cs4 | 0.91 | 0.593 0.981 0.114 | 0.89 | N4 | 2.95 |
| Cs7 | 0.91 | 0.519 0.907 0.314 | 0.89 | N8 | 2.77 |
| Cs6 | 0.91 | 0.519 0.481 0.229 | 0.89 | N3 | 2.62 |
| Cs2 | 0.91 | 0.278 0.241 0.943 | 0.90 | Tl5 | 3.57 |
| N3 | 0.90 | 0.352 0.648 0.207 | 0.65 | N9 | 1.71 |
| N8 | 0.90 | 0.259 0.759 0.343 | 0.70 | N9 | 1.75 |
| Rb6 | 0.90 | 0.056 0.056 0.307 | 0.76 | N1 | 2.42 |
| Rb5 | 0.90 | 0.222 0.519 0.371 | 0.77 | N8 | 2.53 |
| Rb4 | 0.90 | 0.333 0.130 0.529 | 0.75 | K5 | 4.37 |
| Rb1 | 0.90 | 0.852 0.889 0.507 | 0.75 | Rb6 | 4.33 |
| Rb7 | 0.89 | 0.926 0.389 0.836 | 0.75 | Tl5 | 3.26 |
| Rb3 | 0.89 | 0.315 0.611 0.643 | 0.75 | K4 | 4.21 |
| Rb2 | 0.89 | 0.778 0.296 0.629 | 0.75 | K1 | 4.12 |
| K6 | 0.88 | 0.241 0.667 0.950 | 0.68 | Tl3 | 3.34 |
| K4 | 0.88 | 0.537 0.778 0.800 | 0.67 | Tl5 | 3.39 |
| K3 | 0.88 | 0.074 0.963 0.729 | 0.68 | Tl2 | 4.32 |
| K1 | 0.88 | 0.463 0.259 0.743 | 0.68 | Rb2 | 4.30 |
| K2 | 0.88 | 0.667 0.074 0.929 | 0.68 | Tl2 | 3.36 |
| K5 | 0.88 | 0.648 0.500 0.436 | 0.67 | Rb5 | 4.29 |
| N9 | 0.84 | 0.296 0.741 0.243 | 0.55 | N3 | 0.66 |

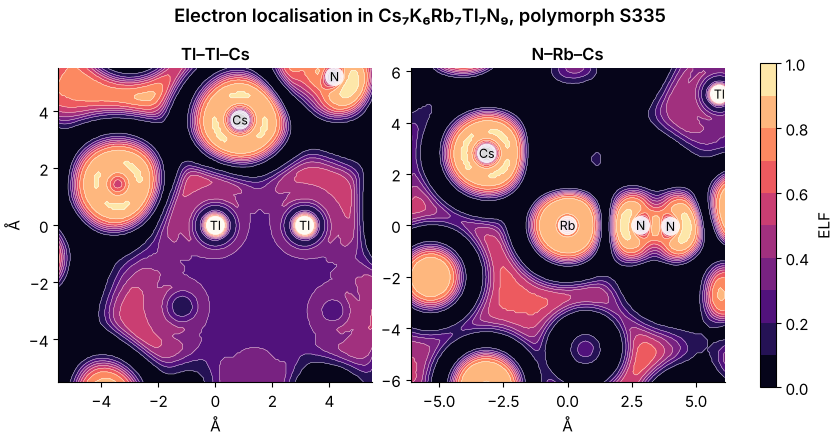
The electron localisation function of the valence electrons in planes through Tl–Tl–Cs and N–Rb–Cs. Atoms within 0.35 Å of a plane are labelled, and values inside their cores mean nothing. Any specks or ragged edges where the density is low are numerical noise.

VASP averages an electron's electrostatic energy in the smooth density over a small sphere round each nucleus. Between atoms of one element, a lower energy tends to bind the core electrons more tightly. It isn't a core level, which also feels exchange and correlation, and the true shape of the atom's own shells inside its sphere. So calculated core levels can split by more or less. These are VASP's values in eV, with the atoms in order of atomic number.

```
 average (electrostatic) potential at core
       1-127.9630       2-127.8254       3-127.1545       4-127.9055       5-128.0887
       6-128.1382       7-127.9120       8-127.1010       9-131.0258      10 -86.7797
      11 -86.1042      12 -86.6831      13 -86.5851      14 -86.8175      15 -86.3773
      16 -61.6542      17 -61.6848      18 -61.6714      19 -61.6691      20 -61.4903
      21 -61.2899      22 -61.3679      23 -78.6486      24 -78.6013      25 -78.4089
      26 -78.1981      27 -78.0970      28 -78.5378      29 -78.5985      30 -57.1964
      31 -57.2523      32 -57.2139      33 -57.1742      34 -57.2350      35 -57.1504
      36 -57.1545
```

| Site | Energy at the core (eV) | Below the element's mean (eV) | Madelung potential of the Bader charges (V) | Of the nominal charges (V) |
| --- | --- | --- | --- | --- |
| Cs1 | -78.649 | +0.21 | -4.91 | -84.45 |
| Cs2 | -78.601 | +0.16 | -3.50 | +29.91 |
| Cs3 | -78.409 | -0.03 | -5.49 | -31.54 |
| Cs4 | -78.198 | -0.24 | -5.68 | -49.92 |
| Cs5 | -78.097 | -0.34 | -5.62 | -49.64 |
| Cs6 | -78.538 | +0.10 | -5.11 | -80.25 |
| Cs7 | -78.599 | +0.16 | -3.25 | -74.81 |
| K1 | -86.780 | +0.22 | +0.36 | +50.18 |
| K2 | -86.104 | -0.45 | -6.70 | +38.49 |
| K3 | -86.683 | +0.13 | +1.06 | +49.07 |
| K4 | -86.585 | +0.03 | -2.51 | +51.37 |
| K5 | -86.817 | +0.26 | +4.68 | -30.13 |
| K6 | -86.377 | -0.18 | -5.79 | +42.28 |
| Rb1 | -61.654 | +0.11 | +0.88 | +4.15 |
| Rb2 | -61.685 | +0.14 | +1.91 | +27.15 |
| Rb3 | -61.671 | +0.12 | +2.00 | +24.44 |
| Rb4 | -61.669 | +0.12 | +1.14 | +11.19 |
| Rb5 | -61.490 | -0.06 | -2.50 | -55.36 |
| Rb6 | -61.290 | -0.26 | -4.14 | -84.62 |
| Rb7 | -61.368 | -0.18 | -2.76 | +52.55 |
| Tl1 | -57.196 | 0.00 | -0.49 | +7.34 |
| Tl2 | -57.252 | +0.06 | +1.08 | +51.16 |
| Tl3 | -57.214 | +0.02 | -0.15 | +13.84 |
| Tl4 | -57.174 | -0.02 | -2.25 | +26.32 |
| Tl5 | -57.235 | +0.04 | +1.27 | +49.26 |
| Tl6 | -57.150 | -0.05 | -1.72 | +30.52 |
| Tl7 | -57.154 | -0.04 | -0.87 | -21.56 |
| N1 | -127.963 | -0.16 | +1.27 | -78.67 |
| N2 | -127.825 | -0.30 | +0.59 | -92.47 |
| N3 | -127.154 | -0.97 | -1.61 | -83.80 |
| N4 | -127.906 | -0.22 | +0.28 | -73.31 |
| N5 | -128.089 | -0.04 | +0.50 | -87.70 |
| N6 | -128.138 | +0.01 | -1.01 | -85.53 |
| N7 | -127.912 | -0.21 | -1.17 | -87.91 |
| N8 | -127.101 | -1.02 | -0.33 | -86.17 |
| N9 | -131.026 | +2.90 | -0.73 | -108.53 |

The Madelung potentials are Ewald sums over point charges at the other nuclei. A higher one binds electrons more tightly, but it leaves out the atom's own charge and the shapes of its neighbours, so it need not follow small shifts. Their energy, E = ½ Σ qV, is -0.57 eV per atom with the Bader charges and 32.63 with the nominal ones.

